# Simulated properties of Fr5Hg, polymorph S25

Fr5Hg is treated as an alloy, with no charges. A structure search gave the polymorphs and their orderings their names. PET-MAD and PET-OMat are open learned potentials, and are named wherever they're used. These logs supplement a report on the compound, whose other calculations supply the inputs that aren't derived here.

S25, an ordered state, as partly relaxed in r²SCAN+rVV10 with no U, in fractional coordinates:
P1; a 5.154, b 20.791, c 45.872, α 89.9, β 88.8, γ 84.2
Fr 0.852 0.511 0.985
Fr 0.786 0.781 0.990
Fr 0.304 0.644 0.893
Fr 0.571 0.898 0.893
Fr 0.952 0.766 0.797
Fr 0.753 0.520 0.793
Fr 0.664 0.900 0.693
Fr 0.351 0.657 0.697
Fr 0.573 0.292 0.598
Fr 0.831 0.526 0.599
Fr 0.244 0.402 0.502
Fr 0.430 0.644 0.500
Fr 0.833 0.536 0.405
Fr 0.638 0.264 0.418
Fr 0.834 0.722 0.302
Fr 0.440 0.510 0.292
Fr 0.028 0.388 0.218
Fr 0.631 0.183 0.206
Fr 0.441 0.550 0.177
Fr 0.852 0.667 0.088
Fr 0.017 0.024 0.989
Fr 0.366 0.261 0.985
Fr 0.811 0.146 0.885
Fr 0.950 0.391 0.888
Fr 0.392 0.277 0.792
Fr 0.228 0.018 0.797
Fr 0.174 0.414 0.690
Fr 0.937 0.151 0.696
Fr 0.051 0.764 0.599
Fr 0.340 0.029 0.600
Fr 0.714 0.897 0.509
Fr 0.985 0.158 0.512
Fr 0.454 0.027 0.414
Fr 0.162 0.782 0.407
Fr 0.637 0.148 0.313
Fr 0.229 0.943 0.306
Fr 0.238 0.954 0.197
Fr 0.839 0.742 0.194
Fr 0.640 0.384 0.083
Fr 0.044 0.344 0.332
Hg 0.105 0.237 0.265
Hg 0.893 0.577 0.239
Hg 0.569 0.314 0.273
Hg 0.360 0.659 0.245
Hg 0.303 0.803 0.250
Hg 0.702 0.021 0.252
Hg 0.770 0.875 0.251
Hg 0.172 0.095 0.255
Fr has 2 to 14 neighbours at 3.70–5.20 Å (uncounted ones from 4.15); Hg has 7 to 9 neighbours at 2.96–4.16 Å (uncounted ones from 3.06).

A calculation below may use another cell or other axes, or relax the structure again.

## Local structure and the atoms' vibrations of polymorph S25

The potential here is PET-MAD (pet-mad-s v1.6.0), an open one that learned r²SCAN and covers these elements. It has no spin–orbit coupling, and no bar covers that. Fr is given a mass of 223.02, and the heat and damage of radioactive decay are left out.

Total scattering and X-ray absorption fine structure see distances between atoms, blurred by vibration. Neighbours tend to move together, so the blur is less than their separate motions would give. For two atoms joined by the unit vector d, the mean square relative displacement is σ² = d·U₁·d + d·U₂·d − 2⟨(d·u₁)(d·u₂)⟩, where U is an atom's own mean square displacement and the last term is summed over all the phonons with their phases.

### Polymorph S25

The phonons are PET-MAD's, from a supercell of 192 atoms and a mesh of 24×6×2 wave vectors. Distances are those of its static structure, with no thermal expansion.

#### Near contacts

Each row is a set of contacts that symmetry makes equal, in the first shell of its two elements. Two elements are listed if their shortest distance is within 1.25 times the larger of their nearest-neighbour distances. A shell ends at the widest gap in their distances that begins within 1.35 times the shortest. σ² is in Å². The last column is the share of the two atoms' separate motion at 300 K that their moving together removes.

| Pair | Length (Å) | In the primitive cell | σ² at 20 K | σ² at 100 K | σ² at 200 K | σ² at 300 K | σ² at 450 K | σ² at 600 K | Correlation |
| --- | --- | --- | --- | --- | --- | --- | --- | --- | --- |
| Hg–Hg | 2.991 | 1 | 0.0028 | 0.0067 | 0.0128 | 0.0191 | 0.0285 | 0.0380 | 69% |
| Hg–Hg | 3.008 | 1 | 0.0030 | 0.0077 | 0.0149 | 0.0222 | 0.0331 | 0.0441 | 64% |
| Hg–Hg | 3.022 | 1 | 0.0031 | 0.0078 | 0.0151 | 0.0224 | 0.0336 | 0.0447 | 66% |
| Hg–Hg | 3.023 | 1 | 0.0031 | 0.0078 | 0.0150 | 0.0223 | 0.0334 | 0.0445 | 65% |
| Hg–Hg | 3.024 | 1 | 0.0032 | 0.0085 | 0.0165 | 0.0245 | 0.0367 | 0.0488 | 62% |
| Hg–Hg | 3.034 | 1 | 0.0033 | 0.0090 | 0.0173 | 0.0258 | 0.0386 | 0.0514 | 61% |
| Hg–Hg | 3.037 | 1 | 0.0033 | 0.0087 | 0.0169 | 0.0251 | 0.0376 | 0.0500 | 61% |
| Hg–Hg | 3.049 | 1 | 0.0033 | 0.0087 | 0.0168 | 0.0250 | 0.0374 | 0.0498 | 60% |
| Hg–Hg | 3.049 | 2 | 0.0033 | 0.0087 | 0.0169 | 0.0251 | 0.0376 | 0.0501 | 60% |
| Hg–Hg | 3.056 | 1 | 0.0033 | 0.0090 | 0.0174 | 0.0259 | 0.0388 | 0.0517 | 58% |
| Fr–Hg | 3.711 | 1 | 0.0037 | 0.0108 | 0.0211 | 0.0315 | 0.0471 | 0.0627 | 66% |
| Fr–Hg | 3.777 | 1 | 0.0040 | 0.0121 | 0.0237 | 0.0354 | 0.0530 | 0.0706 | 56% |
| Fr–Hg | 3.785 | 1 | 0.0040 | 0.0124 | 0.0242 | 0.0362 | 0.0541 | 0.0721 | 58% |
| Fr–Hg | 3.788 | 1 | 0.0037 | 0.0112 | 0.0217 | 0.0325 | 0.0486 | 0.0647 | 56% |
| Fr–Hg | 3.796 | 1 | 0.0042 | 0.0133 | 0.0261 | 0.0390 | 0.0584 | 0.0778 | 55% |
| Fr–Hg | 3.816 | 1 | 0.0040 | 0.0122 | 0.0238 | 0.0355 | 0.0531 | 0.0708 | 55% |
| Fr–Hg | 3.817 | 1 | 0.0038 | 0.0113 | 0.0221 | 0.0330 | 0.0495 | 0.0659 | 50% |
| Fr–Hg | 3.821 | 1 | 0.0040 | 0.0123 | 0.0239 | 0.0358 | 0.0535 | 0.0713 | 56% |
| Fr–Hg | 3.833 | 1 | 0.0044 | 0.0142 | 0.0278 | 0.0416 | 0.0623 | 0.0830 | 57% |
| Fr–Hg | 3.837 | 1 | 0.0045 | 0.0146 | 0.0287 | 0.0429 | 0.0643 | 0.0857 | 58% |
| Fr–Hg | 3.839 | 1 | 0.0051 | 0.0174 | 0.0341 | 0.0511 | 0.0765 | 0.1019 | 58% |
| Fr–Hg | 3.842 | 1 | 0.0040 | 0.0124 | 0.0243 | 0.0363 | 0.0543 | 0.0724 | 52% |
| Fr–Hg | 3.847 | 1 | 0.0052 | 0.0182 | 0.0358 | 0.0535 | 0.0802 | 0.1068 | 58% |
| Fr–Hg | 3.856 | 1 | 0.0044 | 0.0141 | 0.0276 | 0.0412 | 0.0618 | 0.0823 | 56% |
| Fr–Hg | 3.858 | 1 | 0.0042 | 0.0133 | 0.0261 | 0.0389 | 0.0583 | 0.0777 | 52% |
| Fr–Hg | 3.861 | 1 | 0.0041 | 0.0128 | 0.0250 | 0.0374 | 0.0559 | 0.0745 | 47% |
| Fr–Hg | 3.863 | 1 | 0.0050 | 0.0169 | 0.0333 | 0.0497 | 0.0745 | 0.0993 | 49% |
| Fr–Hg | 3.866 | 1 | 0.0040 | 0.0125 | 0.0245 | 0.0366 | 0.0548 | 0.0731 | 52% |
| Fr–Hg | 3.867 | 1 | 0.0042 | 0.0132 | 0.0258 | 0.0386 | 0.0577 | 0.0769 | 53% |
| Fr–Hg | 3.875 | 1 | 0.0045 | 0.0148 | 0.0291 | 0.0434 | 0.0650 | 0.0867 | 56% |
| Fr–Hg | 3.876 | 1 | 0.0041 | 0.0129 | 0.0252 | 0.0376 | 0.0563 | 0.0750 | 48% |
| Fr–Hg | 3.877 | 1 | 0.0041 | 0.0131 | 0.0255 | 0.0381 | 0.0571 | 0.0761 | 47% |
| Fr–Hg | 3.881 | 1 | 0.0046 | 0.0151 | 0.0296 | 0.0442 | 0.0662 | 0.0882 | 54% |
| Fr–Hg | 3.883 | 1 | 0.0048 | 0.0161 | 0.0315 | 0.0472 | 0.0706 | 0.0941 | 62% |
| Fr–Hg | 3.886 | 1 | 0.0047 | 0.0153 | 0.0301 | 0.0450 | 0.0673 | 0.0897 | 46% |
| Fr–Hg | 3.886 | 1 | 0.0043 | 0.0135 | 0.0265 | 0.0395 | 0.0592 | 0.0789 | 49% |
| Fr–Hg | 3.890 | 1 | 0.0042 | 0.0134 | 0.0262 | 0.0391 | 0.0586 | 0.0781 | 48% |
| Fr–Hg | 3.895 | 1 | 0.0044 | 0.0141 | 0.0275 | 0.0412 | 0.0616 | 0.0821 | 50% |
| Fr–Hg | 3.896 | 1 | 0.0043 | 0.0136 | 0.0266 | 0.0398 | 0.0596 | 0.0794 | 48% |
| Fr–Hg | 3.901 | 1 | 0.0051 | 0.0178 | 0.0350 | 0.0523 | 0.0783 | 0.1044 | 48% |
| Fr–Hg | 3.910 | 1 | 0.0044 | 0.0142 | 0.0279 | 0.0417 | 0.0625 | 0.0832 | 48% |
| Fr–Hg | 3.912 | 1 | 0.0045 | 0.0146 | 0.0285 | 0.0426 | 0.0639 | 0.0851 | 49% |
| Fr–Hg | 3.912 | 1 | 0.0044 | 0.0144 | 0.0283 | 0.0422 | 0.0632 | 0.0843 | 51% |
| Fr–Hg | 3.913 | 1 | 0.0045 | 0.0144 | 0.0283 | 0.0423 | 0.0634 | 0.0845 | 50% |
| Fr–Hg | 3.914 | 1 | 0.0043 | 0.0136 | 0.0267 | 0.0399 | 0.0597 | 0.0795 | 48% |
| Fr–Hg | 3.915 | 1 | 0.0044 | 0.0145 | 0.0283 | 0.0424 | 0.0634 | 0.0845 | 52% |
| Fr–Hg | 3.916 | 1 | 0.0045 | 0.0148 | 0.0291 | 0.0435 | 0.0652 | 0.0869 | 49% |
| Fr–Hg | 3.916 | 1 | 0.0050 | 0.0168 | 0.0331 | 0.0495 | 0.0742 | 0.0989 | 43% |
| Fr–Hg | 3.919 | 1 | 0.0045 | 0.0146 | 0.0285 | 0.0427 | 0.0639 | 0.0851 | 55% |
| Fr–Hg | 3.919 | 1 | 0.0048 | 0.0164 | 0.0322 | 0.0481 | 0.0721 | 0.0960 | 39% |
| Fr–Hg | 3.925 | 1 | 0.0045 | 0.0145 | 0.0284 | 0.0425 | 0.0637 | 0.0848 | 48% |
| Fr–Hg | 3.938 | 1 | 0.0045 | 0.0149 | 0.0293 | 0.0438 | 0.0656 | 0.0874 | 52% |
| Fr–Hg | 3.940 | 1 | 0.0046 | 0.0149 | 0.0293 | 0.0438 | 0.0656 | 0.0874 | 48% |
| Fr–Hg | 3.940 | 1 | 0.0045 | 0.0148 | 0.0291 | 0.0435 | 0.0652 | 0.0869 | 49% |
| Fr–Hg | 3.944 | 1 | 0.0056 | 0.0201 | 0.0397 | 0.0594 | 0.0890 | 0.1186 | 38% |
| Fr–Hg | 3.946 | 1 | 0.0046 | 0.0153 | 0.0300 | 0.0448 | 0.0671 | 0.0894 | 47% |
| Fr–Hg | 3.972 | 1 | 0.0060 | 0.0219 | 0.0432 | 0.0647 | 0.0969 | 0.1291 | 38% |
| Fr–Hg | 3.975 | 1 | 0.0046 | 0.0154 | 0.0302 | 0.0451 | 0.0676 | 0.0901 | 40% |

Where a shell is narrow, a measurement sees its thermal σ² and the static variance of its lengths added together. By kind, and split at any gap of over 0.2 Å, these are:

| Pair | Contacts in the primitive cell | Mean length (Å) | Static variance (Å²) | Thermal σ² at 20 K (Å²) | At 300 K | Range of lengths (Å) | Range of σ² at 300 K |
| --- | --- | --- | --- | --- | --- | --- | --- |
| Hg–Hg | 11 | 3.031 | 0.0004 | 0.0032 | 0.0239 | 2.991 to 3.056 | 0.0191 to 0.0259 |
| Fr–Hg | 48 | 3.878 | 0.0029 | 0.0045 | 0.0424 | 3.711 to 3.975 | 0.0315 to 0.0647 |

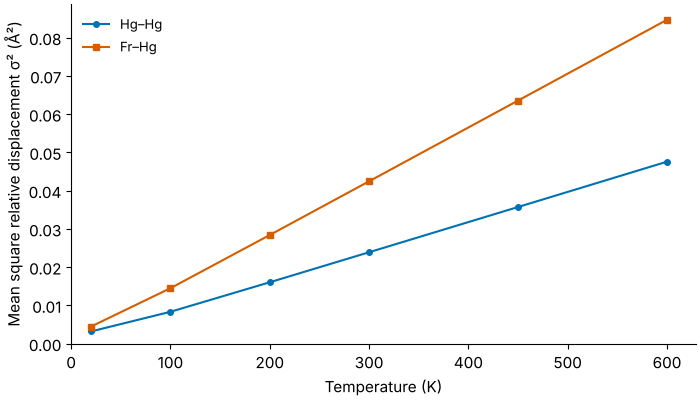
The mean σ² of each kind of near contact in S25. A stiff bond has a small value that rises slowly.

#### Pair distribution

Every pair within 13.5 Å adds a Gaussian of variance σ² at its distance. With ρᵢⱼ(r) the pairs of two elements per Å and per atom, each counted from both of its atoms, ρ the atoms per Å³ and w an element's weight, G(r) = Σ wᵢ·wⱼ·ρᵢⱼ(r)/(⟨w⟩²·r) − 4πr·ρ. Here ρ = 1/114.451. For X-rays w is taken as the atomic number. At 300 K, in 1/Å²:

| r (Å) | X-rays |
| --- | --- |
| 1.20 | −0.13 |
| 1.30 | −0.14 |
| 1.40 | −0.15 |
| 1.50 | −0.16 |
| 1.60 | −0.18 |
| 1.70 | −0.19 |
| 1.80 | −0.20 |
| 1.90 | −0.21 |
| 2.00 | −0.22 |
| 2.10 | −0.23 |
| 2.20 | −0.24 |
| 2.30 | −0.25 |
| 2.40 | −0.26 |
| 2.50 | −0.27 |
| 2.60 | −0.28 |
| 2.70 | −0.26 |
| 2.80 | −0.19 |
| 2.90 | −0.07 |
| 3.00 | 0.01 |
| 3.10 | −0.04 |
| 3.20 | −0.17 |
| 3.30 | −0.27 |
| 3.40 | −0.28 |
| 3.50 | −0.17 |
| 3.60 | 0.03 |
| 3.70 | 0.28 |
| 3.80 | 0.47 |
| 3.90 | 0.48 |
| 4.00 | 0.31 |
| 4.10 | 0.05 |
| 4.20 | −0.19 |
| 4.30 | −0.34 |
| 4.40 | −0.41 |
| 4.50 | −0.41 |
| 4.60 | −0.37 |
| 4.70 | −0.30 |
| 4.80 | −0.17 |
| 4.90 | 0.01 |
| 5.00 | 0.25 |
| 5.10 | 0.52 |
| 5.20 | 0.75 |
| 5.30 | 0.87 |
| 5.40 | 0.88 |
| 5.50 | 0.80 |
| 5.60 | 0.67 |
| 5.70 | 0.52 |
| 5.80 | 0.37 |
| 5.90 | 0.23 |
| 6.00 | 0.14 |
| 6.10 | 0.16 |
| 6.20 | 0.33 |
| 6.30 | 0.65 |
| 6.40 | 0.89 |
| 6.50 | 0.82 |
| 6.60 | 0.45 |
| 6.70 | 0.05 |
| 6.80 | −0.22 |
| 6.90 | −0.34 |
| 7.00 | −0.37 |
| 7.10 | −0.37 |
| 7.20 | −0.38 |
| 7.30 | −0.42 |
| 7.40 | −0.47 |
| 7.50 | −0.51 |
| 7.60 | −0.53 |
| 7.70 | −0.51 |
| 7.80 | −0.46 |
| 7.90 | −0.38 |
| 8.00 | −0.27 |

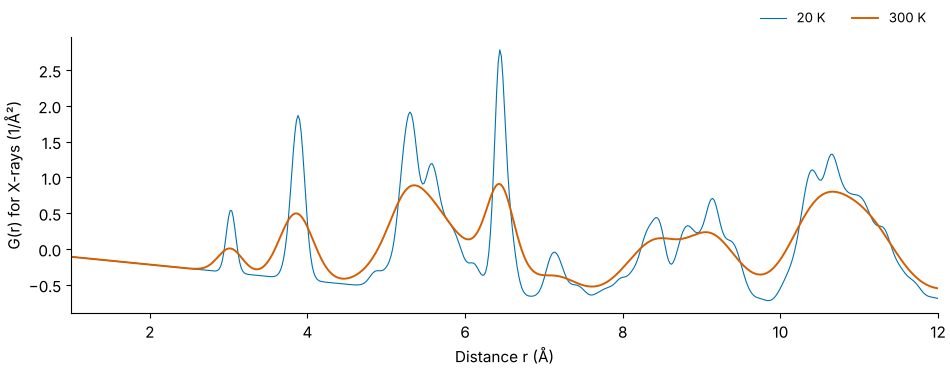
The reduced pair distribution function of S25 at 20 and 300 K, weighted for X-rays. The peaks' widths come from harmonic vibration alone, with no instrument's blur.

#### Kinetic energies and isotopes

An atom's kinetic energy K is half of its share of every mode's energy, and its mean force constant is its mass times its mean square angular frequency. K exceeds the classical 3kT/2 by an amount that, when hot, goes as the force constant over the mass, so among one element's sites the stiffest draws the heavy isotopes most. Modes too soft to count elsewhere are given their classical energy here. For a nominal isotope one unit heavier than the element's mean mass m, whether or not it has one, ln β = (K/kT − 3/2)/(m + 1), to first order in the mass. For the first site below at 300 K that is (38.948/25.852 − 1.5)/(200.59 + 1) = 0.03×10⁻³. Between two phases at equilibrium the difference of their 1000 ln β is the vibrational part of the fractionation, per thousand. In the heaviest elements the nucleus's size matters more.

| Element | Atoms | Nearest neighbour (Å) | K at 20 K (meV) | K at 300 K | K at 600 K | Force constant (N/m) | 1000 ln β at 300 K | At 600 K |
| --- | --- | --- | --- | --- | --- | --- | --- | --- |
| Hg | 1 | 3.023 | 4.659 | 38.948 | 77.641 | 27 | 0.03 | 0.01 |
| Hg | 1 | 3.008 | 4.281 | 38.914 | 77.624 | 22 | 0.03 | 0.01 |
| Hg | 1 | 3.024 | 4.254 | 38.911 | 77.623 | 21 | 0.03 | 0.01 |
| Hg | 1 | 3.008 | 4.617 | 38.944 | 77.639 | 26 | 0.03 | 0.01 |
| Hg | 1 | 3.022 | 4.562 | 38.938 | 77.636 | 26 | 0.03 | 0.01 |
| Hg | 1 | 2.991 | 4.614 | 38.944 | 77.639 | 26 | 0.03 | 0.01 |
| Hg | 1 | 2.991 | 4.615 | 38.945 | 77.639 | 27 | 0.03 | 0.01 |
| Hg | 1 | 3.023 | 4.537 | 38.936 | 77.635 | 25 | 0.03 | 0.01 |
| Fr | 1 | 5.321 | 3.418 | 38.840 | 77.587 | 11 | 0.01 | 0.00 |
| Fr | 1 | 5.268 | 3.581 | 38.853 | 77.593 | 13 | 0.01 | 0.00 |
| Fr | 1 | 5.321 | 4.431 | 38.931 | 77.632 | 27 | 0.03 | 0.01 |
| Fr | 1 | 5.268 | 4.567 | 38.942 | 77.638 | 29 | 0.03 | 0.01 |
| Fr | 1 | 5.321 | 4.236 | 38.912 | 77.623 | 24 | 0.02 | 0.01 |
| Fr | 1 | 5.321 | 4.393 | 38.927 | 77.630 | 26 | 0.03 | 0.01 |
| Fr | 1 | 5.321 | 4.357 | 38.923 | 77.629 | 26 | 0.03 | 0.01 |
| Fr | 1 | 5.321 | 4.281 | 38.916 | 77.625 | 24 | 0.02 | 0.01 |
| Fr | 1 | 5.321 | 4.543 | 38.941 | 77.638 | 29 | 0.03 | 0.01 |
| Fr | 1 | 5.321 | 4.438 | 38.932 | 77.633 | 27 | 0.03 | 0.01 |
| Fr | 1 | 5.259 | 4.686 | 38.956 | 77.645 | 31 | 0.03 | 0.01 |
| Fr | 1 | 5.321 | 4.587 | 38.946 | 77.640 | 30 | 0.03 | 0.01 |
| Fr | 1 | 5.321 | 4.672 | 38.955 | 77.645 | 31 | 0.03 | 0.01 |
| Fr | 1 | 5.092 | 4.303 | 38.926 | 77.630 | 26 | 0.03 | 0.01 |
| Fr | 1 | 3.821 | 4.172 | 38.902 | 77.618 | 22 | 0.02 | 0.01 |
| Fr | 1 | 3.777 | 3.912 | 38.880 | 77.607 | 18 | 0.02 | 0.00 |
| Fr | 1 | 3.785 | 3.495 | 38.846 | 77.590 | 12 | 0.01 | 0.00 |
| Fr | 1 | 3.881 | 3.925 | 38.881 | 77.608 | 18 | 0.02 | 0.00 |
| Fr | 1 | 3.796 | 3.821 | 38.873 | 77.603 | 17 | 0.02 | 0.00 |
| Fr | 1 | 5.321 | 3.547 | 38.850 | 77.592 | 13 | 0.01 | 0.00 |
| Fr | 1 | 5.321 | 3.250 | 38.827 | 77.580 | 9 | 0.01 | 0.00 |
| Fr | 1 | 5.321 | 3.482 | 38.845 | 77.589 | 12 | 0.01 | 0.00 |
| Fr | 1 | 5.321 | 4.059 | 38.896 | 77.615 | 21 | 0.02 | 0.01 |
| Fr | 1 | 5.321 | 4.169 | 38.908 | 77.621 | 23 | 0.02 | 0.01 |
| Fr | 1 | 5.321 | 4.326 | 38.921 | 77.628 | 25 | 0.02 | 0.01 |
| Fr | 1 | 5.321 | 4.476 | 38.935 | 77.634 | 28 | 0.03 | 0.01 |
| Fr | 1 | 5.321 | 4.482 | 38.936 | 77.635 | 28 | 0.03 | 0.01 |
| Fr | 1 | 5.321 | 4.491 | 38.936 | 77.635 | 28 | 0.03 | 0.01 |
| Fr | 1 | 5.321 | 4.314 | 38.919 | 77.627 | 25 | 0.02 | 0.01 |
| Fr | 1 | 5.321 | 4.452 | 38.932 | 77.633 | 27 | 0.03 | 0.01 |
| Fr | 1 | 5.321 | 4.422 | 38.933 | 77.634 | 27 | 0.03 | 0.01 |
| Fr | 1 | 5.321 | 4.254 | 38.918 | 77.626 | 25 | 0.02 | 0.01 |
| Fr | 1 | 5.321 | 4.386 | 38.931 | 77.632 | 27 | 0.03 | 0.01 |
| Fr | 1 | 5.321 | 4.852 | 38.973 | 77.654 | 35 | 0.03 | 0.01 |
| Fr | 1 | 3.788 | 4.260 | 38.910 | 77.622 | 23 | 0.02 | 0.01 |
| Fr | 1 | 3.817 | 4.393 | 38.921 | 77.628 | 25 | 0.02 | 0.01 |
| Fr | 1 | 3.856 | 3.940 | 38.882 | 77.608 | 18 | 0.02 | 0.00 |
| Fr | 1 | 3.816 | 4.014 | 38.888 | 77.611 | 19 | 0.02 | 0.00 |
| Fr | 1 | 5.321 | 3.531 | 38.849 | 77.592 | 13 | 0.01 | 0.00 |
| Fr | 1 | 3.711 | 3.767 | 38.868 | 77.601 | 16 | 0.02 | 0.00 |

### Limits

The motion is harmonic, so the peaks are symmetric. These values have no error bar of their own. For these phonons DFT's structure of S25 was relaxed afresh in PET-MAD, which changed it by 12.3% in volume and up to 0.72 Å in an atom's place. The phonons are those of the result, which can differ from the search's structure too. In PET-MAD S25 doesn't keep DFT's structure (P1). Relaxed and then shaken, it falls by a further 0.2 meV per atom to a distorted one (P1), and its phonons are those of that structure. No neutron scattering length is tabulated for Fr in pymatgen, so no G(r) is given for neutrons.
